# Simulated properties of CrGaPRu3O9, polymorph S34 (part 3 of 3)

The nominal charges in CrGaPRu3O9 are Cr +3, Ga +3, P +3, Ru +3 and O -2. A structure search gave the polymorphs and their orderings their names. “The learned potential” is the interatomic potential of that search. PET-MAD and PET-OMat are open learned potentials, and are named wherever they're used. These logs supplement a report on the compound, whose other calculations supply the inputs that aren't derived here.

S34, an ordered state, as relaxed in r²SCAN+rVV10 with no U, in fractional coordinates:
P1; a 5.738, b 7.000, c 8.786, α 70.3, β 80.0, γ 66.2
Cr 0.686 0.983 0.173
Cr 0.157 0.011 0.181
Ga 0.832 0.501 0.502
Ga 0.321 0.539 0.508
P 0.426 0.049 0.844
P 0.366 0.064 0.484
Ru 0.645 0.492 0.185
Ru 0.547 0.470 0.845
Ru 0.979 0.491 0.849
Ru 0.199 0.497 0.175
Ru 0.762 0.007 0.535
Ru 0.083 0.983 0.817
O 0.974 0.987 0.036
O 0.877 0.991 0.321
O 0.204 0.333 0.431
O 0.308 0.680 0.266
O 0.825 0.651 0.258
O 0.665 0.335 0.447
O 0.386 0.004 0.326
O 0.450 0.007 0.026
O 0.894 0.304 0.755
O 0.972 0.655 0.591
O 0.512 0.633 0.597
O 0.345 0.319 0.770
O 0.707 0.987 0.771
O 0.142 0.994 0.583
O 0.541 0.311 0.094
O 0.641 0.645 0.943
O 0.182 0.643 0.918
O 0.017 0.337 0.104
Cr has 6 O at 1.87–2.03 Å; Ga has 5 or 6 O at 1.87–2.18 Å; P has 3 O at 1.55–1.67 Å; Ru has 5 or 6 O at 1.91–2.26 Å; P–Ru contacts of 2.24–2.26 Å; Ru–Ru contacts of 2.55–2.56 Å.
By those neighbours, the Cr polyhedra share edges with one another and form chains; the Ga polyhedra share edges with one another and form chains; no two P share an anion; the Ru polyhedra share corners and edges with one another and form a three-dimensional network. All the bonds between cations and anions together form a three-dimensional network.

A calculation below may use another cell or other axes, or relax the structure again.

## Bound pairs of defects in polymorph S34 of CrGaPRu₃O₉

Defects of opposite charge attract, and two antisites that undo each other can sit side by side. So the cheapest neutral exchanges or pairs of vacancies were put in one cell and relaxed, the first on its chosen site and the second on the nearest site of its kind. A vacancy near its own interstitial wasn't tried. Such a pair may heal, but where it doesn't it can be much cheaper than the two apart. Such a cell is neutral, but its dipole still meets its images. That is taken away as for two point charges, of the size that the two have when apart, in the static permittivity, and half of it joins the error bar, taken at their nominal charges if those are larger.

The supercell of 120 atoms, the settings of VASP's r²SCAN+rVV10+U, the formation energy and the crystal's chemical potentials are those of the native point defects. There the perfect cell's energy was −1457.7686 eV, and the band edges gave E_v = 7.519 eV and a gap of 0.85 eV.

### The Cr-on-Ga antisite with the Ga-on-Cr antisite

The two sites are 3.53 Å apart in the perfect crystal. VASP printed this energy after each step of the relaxation, in eV, and then these last iterations.

```
   1 F= -.14571291E+04 E0= -.14571291E+04  d E =-.108122E-16  mag=     0.0000
   1 F= -.14572188E+04 E0= -.14572188E+04  d E =-.145722E+04  mag=    -0.0000
   2 F= -.14574596E+04 E0= -.14574596E+04  d E =-.145746E+04  mag=     0.0000
   3 F= -.14574540E+04 E0= -.14574540E+04  d E =-.145745E+04  mag=    -0.0000
   4 F= -.14575310E+04 E0= -.14575310E+04  d E =-.145753E+04  mag=    -0.0000
   5 F= -.14575247E+04 E0= -.14575247E+04  d E =-.145752E+04  mag=     0.0000
   6 F= -.14575434E+04 E0= -.14575434E+04  d E =-.145754E+04  mag=    -0.0000
   7 F= -.14575400E+04 E0= -.14575400E+04  d E =-.145754E+04  mag=    -0.0000
   8 F= -.14575447E+04 E0= -.14575447E+04  d E =-.145754E+04  mag=    -0.0000
   9 F= -.14575440E+04 E0= -.14575440E+04  d E =-.145754E+04  mag=    -0.0000
  10 F= -.14575451E+04 E0= -.14575451E+04  d E =-.145755E+04  mag=    -0.0000
   1 F= -.14575444E+04 E0= -.14575444E+04  d E =-.921353E-96  mag=    -0.0000
   1 F= -.14575452E+04 E0= -.14575452E+04  d E =-.142278E-95  mag=    -0.0000

       N       E                     dE             d eps       ncg     rms          rms(c)
...
DAV:   3    -0.145755537295E+04    0.14405E-01   -0.13373E-02  2840   0.554E-01    0.647E-01
DAV:   4    -0.145754433497E+04    0.11038E-01   -0.51950E-02  2944   0.921E-01    0.214E-01
DAV:   5    -0.145754568732E+04   -0.13524E-02   -0.17346E-02  2472   0.325E-01    0.244E-01
DAV:   6    -0.145754532082E+04    0.36651E-03   -0.23358E-03  2152   0.149E-01    0.168E-01
DAV:   7    -0.145754516934E+04    0.15147E-03   -0.44419E-03  2608   0.167E-01    0.779E-02
DAV:   8    -0.145754518947E+04   -0.20130E-04   -0.58743E-04  1024   0.807E-02
   1 F= -.14575452E+04 E0= -.14575452E+04  d E =-.142278E-95  mag=    -0.0000

  free  energy   TOTEN  =     -1457.54518947 eV
  energy  without entropy=    -1457.54518947  energy(sigma->0) =    -1457.54518947
```

With the other k-point the same atoms gave this.

```
   1 F= -.14575489E+04 E0= -.14575489E+04  d E =-.312267E-12  mag=    -0.0000
```

Among the native defects, the two relaxed states gave these values.

| State | E_defect − E_perfect (eV) | Far atoms' constant (V) | E_corr (eV) | E_f against the pure elements, at E_F = 0 (eV) |
|---|---|---|---|---|
| Cr-on-Ga antisite at 0 | −3.431 | 0.000 | 0.000 | −2.46 |
| Ga-on-Cr antisite at 0 | 3.656 | 0.000 | 0.000 | 2.68 |

The pair's cell lies −1457.5452 − (−1457.7686) = 0.223 eV from the perfect one, and its largest force ended at 0.023 eV/Å. The relaxation and the second sampling of k took 44 min of wall time on 16 CPU cores. Far apart the two are cheapest at charges 0 and 0, where they cost (−3.431) + (0.000) + (3.656) + (0.000) = 0.225 eV, counting each one's difference and its correction. Their binding energy is 0.225 − (0.223) = 0.00 ± 0.01 eV, where a positive value means that they attract. The error bar covers the k-points, the corrections and the three relaxations, and leaves out strain between images and the functional. An exchange adds and removes nothing, so the pair costs 0.22 eV under any conditions.

### The Ga-on-Ru antisite with the Ru-on-Ga antisite

The two sites are 3.15 Å apart in the perfect crystal. VASP printed this energy after each step of the relaxation, in eV, and then these last iterations.

```
   1 F= -.14556974E+04 E0= -.14556974E+04  d E =-.241151E-17  mag=     1.9998
   1 F= -.14568304E+04 E0= -.14568304E+04  d E =-.145683E+04  mag=     2.0011
   2 F= -.14570176E+04 E0= -.14570176E+04  d E =-.145702E+04  mag=     1.9998
   3 F= -.14570767E+04 E0= -.14570767E+04  d E =-.145708E+04  mag=     2.0003
   4 F= -.14571184E+04 E0= -.14571184E+04  d E =-.145712E+04  mag=     2.0002
   5 F= -.14571367E+04 E0= -.14571367E+04  d E =-.145714E+04  mag=     1.9999
   6 F= -.14571492E+04 E0= -.14571492E+04  d E =-.145715E+04  mag=     1.9995
   7 F= -.14571519E+04 E0= -.14571519E+04  d E =-.145715E+04  mag=     1.9997
   8 F= -.14571539E+04 E0= -.14571539E+04  d E =-.145715E+04  mag=     1.9997
   9 F= -.14571546E+04 E0= -.14571546E+04  d E =-.145715E+04  mag=     1.9998
  10 F= -.14571549E+04 E0= -.14571549E+04  d E =-.145715E+04  mag=     2.0001
  11 F= -.14571550E+04 E0= -.14571550E+04  d E =-.145715E+04  mag=     2.0000
  12 F= -.14571553E+04 E0= -.14571553E+04  d E =-.145716E+04  mag=     2.0001
  13 F= -.14571554E+04 E0= -.14571554E+04  d E =-.145716E+04  mag=     2.0000
  14 F= -.14571556E+04 E0= -.14571556E+04  d E =-.145716E+04  mag=     1.9998
   1 F= -.14571557E+04 E0= -.14571557E+04  d E =-.144608E-20  mag=     2.0000

       N       E                     dE             d eps       ncg     rms          rms(c)
...
DAV:   3    -0.145716706486E+04    0.72753E-02   -0.88357E-03  2728   0.368E-01    0.581E-01
DAV:   4    -0.145715456390E+04    0.12501E-01   -0.39835E-02  2760   0.894E-01    0.219E-01
DAV:   5    -0.145715648465E+04   -0.19208E-02   -0.25296E-02  2592   0.351E-01    0.261E-01
DAV:   6    -0.145715619262E+04    0.29203E-03   -0.21277E-03  2000   0.157E-01    0.211E-01
DAV:   7    -0.145715565363E+04    0.53899E-03   -0.56782E-03  2464   0.190E-01    0.953E-02
DAV:   8    -0.145715573080E+04   -0.77173E-04   -0.11766E-03  1188   0.106E-01
   1 F= -.14571557E+04 E0= -.14571557E+04  d E =-.144608E-20  mag=     2.0000

  free  energy   TOTEN  =     -1457.15573080 eV
  energy  without entropy=    -1457.15573080  energy(sigma->0) =    -1457.15573080
```

With the other k-point the same atoms gave this.

```
   1 F= -.14571328E+04 E0= -.14571328E+04  d E =-.192400E-29  mag=     1.9999
```

Among the native defects, the two relaxed states gave these values.

| State | E_defect − E_perfect (eV) | Far atoms' constant (V) | E_corr (eV) | E_f against the pure elements, at E_F = 0 (eV) |
|---|---|---|---|---|
| Ga-on-Ru antisite at 0 | 10.856 | 0.000 | 0.000 | −2.07 |
| Ru-on-Ga antisite at 0 | −10.296 | 0.000 | 0.000 | 2.63 |

The pair's cell lies −1457.1557 − (−1457.7686) = 0.613 eV from the perfect one, and its largest force ended at 0.031 eV/Å. The relaxation and the second sampling of k took 70 min of wall time on 16 CPU cores. Far apart the two are cheapest at charges 0 and 0, where they cost (10.856) + (0.000) + (−10.296) + (0.000) = 0.560 eV, counting each one's difference and its correction. Their binding energy is 0.560 − (0.613) = −0.05 ± 0.01 eV, where a positive value means that they attract. The error bar covers the k-points, the corrections and the three relaxations, and leaves out strain between images and the functional. An exchange adds and removes nothing, so the pair costs 0.61 eV under any conditions.

### The Cr-on-Ru antisite with the Ru-on-Cr antisite

The two sites are 3.55 Å apart in the perfect crystal. VASP printed this energy after each step of the relaxation, in eV, and then these last iterations.

```
   1 F= -.14560398E+04 E0= -.14560398E+04  d E =-.544608E-23  mag=    -0.0000
   1 F= -.14565440E+04 E0= -.14565440E+04  d E =-.145654E+04  mag=    -0.0014
   2 F= -.14568593E+04 E0= -.14568593E+04  d E =-.145686E+04  mag=     0.0007
   3 F= -.14568928E+04 E0= -.14568928E+04  d E =-.145689E+04  mag=    -0.0001
   4 F= -.14569850E+04 E0= -.14569850E+04  d E =-.145698E+04  mag=     0.0011
   5 F= -.14569829E+04 E0= -.14569829E+04  d E =-.145698E+04  mag=    -0.0004
   6 F= -.14570100E+04 E0= -.14570100E+04  d E =-.145701E+04  mag=    -0.0008
   7 F= -.14570064E+04 E0= -.14570064E+04  d E =-.145701E+04  mag=    -0.0007
   8 F= -.14570134E+04 E0= -.14570134E+04  d E =-.145701E+04  mag=    -0.0003
   9 F= -.14570119E+04 E0= -.14570119E+04  d E =-.145701E+04  mag=    -0.0002
  10 F= -.14570143E+04 E0= -.14570143E+04  d E =-.145701E+04  mag=    -0.0006
  11 F= -.14570128E+04 E0= -.14570128E+04  d E =-.145701E+04  mag=    -0.0003
  12 F= -.14570145E+04 E0= -.14570145E+04  d E =-.145701E+04  mag=    -0.0000
   1 F= -.14570138E+04 E0= -.14570138E+04  d E =-.397504E-17  mag=     0.0000

       N       E                     dE             d eps       ncg     rms          rms(c)
...
DAV:   7    -0.145701583774E+04    0.12178E-02   -0.16330E-03  1728   0.128E-01    0.397E-01
DAV:   8    -0.145701425827E+04    0.15795E-02   -0.33709E-02  2456   0.431E-01    0.191E-01
DAV:   9    -0.145701444083E+04   -0.18256E-03   -0.70421E-03  2336   0.210E-01    0.183E-01
DAV:  10    -0.145701400099E+04    0.43985E-03   -0.59572E-04  1064   0.102E-01    0.144E-01
DAV:  11    -0.145701372992E+04    0.27106E-03   -0.52824E-03  2472   0.187E-01    0.689E-02
DAV:  12    -0.145701378795E+04   -0.58025E-04   -0.79931E-04  1232   0.846E-02
   1 F= -.14570138E+04 E0= -.14570138E+04  d E =-.397504E-17  mag=     0.0000

  free  energy   TOTEN  =     -1457.01378795 eV
  energy  without entropy=    -1457.01378795  energy(sigma->0) =    -1457.01378795
```

With the other k-point the same atoms gave this.

```
   1 F= -.14569875E+04 E0= -.14569875E+04  d E =-.670683E-24  mag=     0.0000
```

Among the native defects, the two relaxed states gave these values.

| State | E_defect − E_perfect (eV) | Far atoms' constant (V) | E_corr (eV) | E_f against the pure elements, at E_F = 0 (eV) |
|---|---|---|---|---|
| Cr-on-Ru antisite at 0 | 7.355 | 0.000 | 0.000 | −4.60 |
| Ru-on-Cr antisite at 0 | −6.593 | 0.000 | 0.000 | 5.36 |

The pair's cell lies −1457.0138 − (−1457.7686) = 0.755 eV from the perfect one, and its largest force ended at 0.042 eV/Å. The relaxation and the second sampling of k took 37 min of wall time on 16 CPU cores. Far apart the two are cheapest at charges 0 and 0, where they cost (7.355) + (0.000) + (−6.593) + (0.000) = 0.761 eV, counting each one's difference and its correction. Their binding energy is 0.761 − (0.755) = 0.01 ± 0.01 eV, where a positive value means that they attract. The error bar covers the k-points, the corrections and the three relaxations, and leaves out strain between images and the functional. An exchange adds and removes nothing, so the pair costs 0.75 eV under any conditions.

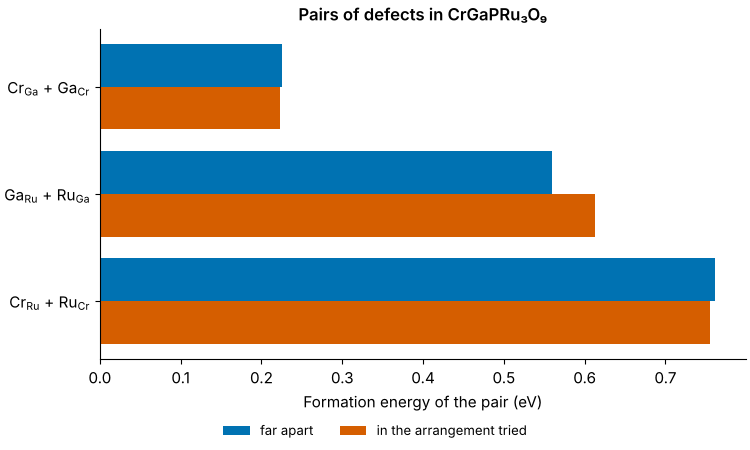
Each neutral pair's formation energy with its two defects far apart, and with the second on the nearest site of its kind to the first one's chosen site, which needn't be the closest pair in the crystal. The difference is their binding energy. A subscript is the site.

One arrangement of each pair was tried: the first defect on its chosen site, and the second on the nearest to that, which needn't be its own best. Another may bind more strongly. Only one start was given to the spins, and they needn't have ended as in the lone defects.

## Optical transitions of the defects in polymorph S34 of CrGaPRu₃O₉

Light moves an electron faster than the atoms can follow. So a defect absorbs at its level's distance from a band plus the energy by which its new charge then relaxes, and emits at that distance less the relaxation of its old one. Each of those relaxation energies needs one charge calculated with the atoms where the other charge had left them.

The supercell of 120 atoms, the settings of VASP's r²SCAN+rVV10+U, the formation energy and the crystal's chemical potentials are those of the native point defects. There the perfect cell's energy was −1457.7686 eV, and the band edges gave E_v = 7.519 eV and a gap of 0.85 eV.

In such a cell the atoms screen the old charge q′, and only the electrons screen the new one, q. A unit charge's images cost 0.3055 eV with the electronic permittivity (the mean over directions of the one that DFT gave for the dielectric response, with principal values of 6.21, 6.21 and 6.21) and 0.1623 eV with the static one, so the relaxed atoms hold a charge p = −q′(1 − 0.1623/0.3055). After Gake, Kumagai, Freysoldt and Oba, the correction is then the old charge's own, less 0.3055(q′ + p)², plus 0.3055(q + p)², less (q + p)C + (q − q′)C′. C is the constant by which the sudden change of potential at the far atoms differs from a point charge's, and C′ is the old charge's such constant, from its table. That point charge is put on the atom with the largest share of the orbital, if that is over a quarter, and otherwise on the defect. A transition's error bar has those two constants' scatter and the two states' change with k. Levels in the gap were taken with common defects first. The list needn't be complete, and some of its defects may be rare.

### The Cr-on-Ga antisite (0/−1)

Among the native defects, the two relaxed states gave these values.

| State | E_defect − E_perfect (eV) | Far atoms' constant (V) | E_corr (eV) | E_f against the pure elements, at E_F = 0 (eV) |
|---|---|---|---|---|
| Cr-on-Ga antisite at 0 | −3.431 | 0.000 | 0.000 | −2.46 |
| Cr-on-Ga antisite at −1 | 4.825 | −0.099 | 0.064 | −1.66 |

At charge 0, with the atoms of charge −1, VASP ended with these iterations and levels, in eV.

```
       N       E                     dE             d eps       ncg     rms          rms(c)
...
DAV:  15    -0.146086016251E+04   -0.24879E-01   -0.87059E-02  3304   0.600E-01    0.108E+00
DAV:  16    -0.146086883847E+04   -0.86760E-02   -0.30301E-02  3360   0.407E-01    0.765E-01
DAV:  17    -0.146088133703E+04   -0.12499E-01   -0.34378E-02  2792   0.370E-01    0.591E-01
DAV:  18    -0.146088725890E+04   -0.59219E-02   -0.78851E-03  2584   0.215E-01    0.546E-01
DAV:  19    -0.146089294011E+04   -0.56812E-02   -0.62647E-03  2416   0.170E-01    0.541E-01
DAV:  20    -0.146089305300E+04   -0.11289E-03   -0.10591E-03  1360   0.909E-02
   1 F= -.14608931E+04 E0= -.14608931E+04  d E =-.874660E-30  mag=     3.0000

  free  energy   TOTEN  =     -1460.89305300 eV
  energy  without entropy=    -1460.89305300  energy(sigma->0) =    -1460.89305300

 spin component 1
 k-point     1 :       0.2300   -0.2300    0.2080
  band No.  band energies     occupation
    437       7.2558      1.00000
    438       7.3053      1.00000
    439       7.3497      1.00000
    440       7.3600      1.00000
    441       7.4228      1.00000
    442       7.4745      1.00000
    443       7.9529      0.00000
    444       8.4613      0.00000
    445       8.4841      0.00000
    446       8.5186      0.00000
    447       8.6252      0.00000
    448       8.6482      0.00000
 spin component 2
 k-point     1 :       0.2300   -0.2300    0.2080
  band No.  band energies     occupation
    434       7.2466      1.00000
    435       7.3024      1.00000
    436       7.3552      1.00000
    437       7.3589      1.00000
    438       7.4192      1.00000
    439       7.4749      1.00000
    440       7.9829      0.00000
    441       8.4562      0.00000
    442       8.5183      0.00000
    443       8.5334      0.00000
    444       8.6066      0.00000
    445       8.6274      0.00000
```

This single point took 7 min of wall time on 16 CPU cores. Its potentials at the atoms were these, and are compared with those of the old charge's relaxed cell. Its atoms are O 1 to 72, P 73 to 80, Cr 81 to 89, Ga 90 to 96 and Ru 97 to 120.

```
       1 -71.6015       2 -71.6421       3 -72.8974       4 -72.4238       5 -71.9288
       6 -71.8108       7 -72.6377       8 -72.5501       9 -72.8318      10 -71.8408
      11 -71.1590      12 -72.8378      13 -72.4342      14 -72.4333      15 -72.4121
      16 -72.1734      17 -72.0961      18 -71.8672      19 -71.5670      20 -71.6041
      21 -72.8816      22 -72.4054      23 -71.8652      24 -71.7759      25 -72.6355
      26 -72.5378      27 -72.6649      28 -71.8913      29 -71.0299      30 -72.7402
      31 -72.4358      32 -72.4380      33 -72.3696      34 -72.0653      35 -72.0250
      36 -71.8957      37 -71.6453      38 -71.6458      39 -72.9143      40 -72.4315
      41 -71.8401      42 -71.7817      43 -72.6926      44 -72.5921      45 -72.5944
      46 -71.8409      47 -71.0288      48 -72.7448      49 -72.4205      50 -72.4265
      51 -72.4130      52 -71.9994      53 -71.9685      54 -72.1181      55 -71.6173
      56 -71.6584      57 -72.9952      58 -72.4649      59 -72.0806      60 -71.8683
      61 -72.6836      62 -72.6076      63 -72.6264      64 -71.8725      65 -71.0837
      66 -72.7909      67 -72.4184      68 -72.4039      69 -72.4585      70 -72.0131
      71 -71.9634      72 -72.1298      73 -85.9138      74 -85.9990      75 -85.9040
      76 -85.9736      77 -85.8689      78 -85.9614      79 -85.8941      80 -86.0001
      81-153.8752      82-153.9087      83-154.1124      84-153.8612      85-153.8487
      86-153.9303      87-153.9015      88-153.9141      89-153.9071      90 -67.2998
      91 -67.0623      92 -67.2358      93 -67.0465      94 -67.2629      95 -67.0989
      96 -67.3515      97 -65.0835      98 -65.1196      99 -65.1394     100 -65.1827
     101 -65.0859     102 -65.0831     103 -65.0283     104 -64.9878     105 -65.0727
     106 -65.1321     107 -65.1027     108 -65.0857     109 -65.0836     110 -64.9366
     111 -64.9979     112 -65.1920     113 -65.1269     114 -65.1026     115 -65.2152
     116 -64.9701     117 -65.0214     118 -65.2603     119 -65.1234     120 -65.0414
```

Here p = 0.469, and C = 0.047 V with a scatter of 0.041 V, so the correction is 0.064 − 0.3055 × (−0.531)² + 0.3055 × (0.469)² − (0.469)(0.047) − (+1)(−0.099) = +0.121 eV. Charge 0 then relaxes by (−1460.8930 + (0.121)) − (−1461.1997 + (0.000)) = 0.43 eV.

At charge −1, with the atoms of charge 0, VASP ended with these iterations and levels, in eV.

```
       N       E                     dE             d eps       ncg     rms          rms(c)
...
DAV:  17    -0.145271850005E+04   -0.80443E-02   -0.37159E-02  3328   0.449E-01    0.874E-01
DAV:  18    -0.145272441953E+04   -0.59195E-02   -0.29352E-02  2904   0.351E-01    0.487E-01
DAV:  19    -0.145272607784E+04   -0.16583E-02   -0.10234E-02  3016   0.228E-01    0.423E-01
DAV:  20    -0.145272652912E+04   -0.45128E-03   -0.69634E-03  2560   0.180E-01    0.243E-01
DAV:  21    -0.145272681926E+04   -0.29014E-03   -0.22461E-03  1504   0.114E-01    0.153E-01
DAV:  22    -0.145272691259E+04   -0.93325E-04   -0.82208E-04  1080   0.924E-02
   1 F= -.14527269E+04 E0= -.14527260E+04  d E =-.181848E-02  mag=     2.0000

  free  energy   TOTEN  =     -1452.72691259 eV
  energy  without entropy=    -1452.72509411  energy(sigma->0) =    -1452.72600335

 spin component 1
 k-point     1 :       0.2300   -0.2300    0.2080
  band No.  band energies     occupation
    437       7.3590      1.00000
    438       7.3820      1.00000
    439       7.3960      1.00000
    440       7.4307      1.00000
    441       7.4991      1.00000
    442       7.5427      1.00000
    443       8.6013      0.00000
    444       8.6358      0.00000
    445       8.6607      0.00000
    446       8.7381      0.00000
    447       8.7766      0.00000
    448       8.8119      0.00000
 spin component 2
 k-point     1 :       0.2300   -0.2300    0.2080
  band No.  band energies     occupation
    435       7.3657      1.00000
    436       7.3812      1.00000
    437       7.4250      1.00000
    438       7.4733      1.00000
    439       7.5182      1.00000
    440       8.4714      0.97229
    441       8.5257      0.02694
    442       8.5432      0.00078
    443       8.5628      0.00000
    444       8.6118      0.00000
    445       8.6486      0.00000
    446       8.7080      0.00000
```

This single point took 7 min of wall time on 16 CPU cores. Its potentials at the atoms were these, and are compared with those of the old charge's relaxed cell. Its atoms are O 1 to 72, P 73 to 80, Cr 81 to 89, Ga 90 to 96 and Ru 97 to 120.

```
       1 -71.5979       2 -71.6566       3 -72.9644       4 -72.4100       5 -71.7243
       6 -71.8241       7 -72.7185       8 -72.6096       9 -72.6527      10 -71.8052
      11 -71.1161      12 -72.7730      13 -72.4601      14 -72.4977      15 -72.3634
      16 -71.9460      17 -71.9223      18 -71.8577      19 -71.6158      20 -71.6908
      21 -72.9575      22 -72.3332      23 -71.8549      24 -71.8376      25 -72.7002
      26 -72.5957      27 -72.6063      28 -71.9317      29 -71.0997      30 -72.7906
      31 -72.4647      32 -72.4911      33 -72.2792      34 -71.9924      35 -71.9409
      36 -71.8653      37 -71.6285      38 -71.6718      39 -72.9811      40 -72.4025
      41 -71.8533      42 -71.8773      43 -72.7130      44 -72.5953      45 -72.6010
      46 -71.9201      47 -71.1058      48 -72.7946      49 -72.4711      50 -72.4859
      51 -72.3583      52 -71.9839      53 -71.9423      54 -71.8415      55 -71.6137
      56 -71.6859      57 -72.8990      58 -72.3393      59 -71.8566      60 -71.8320
      61 -72.7062      62 -72.5992      63 -72.6043      64 -71.9150      65 -71.0969
      66 -72.7711      67 -72.4728      68 -72.4962      69 -72.2931      70 -71.9919
      71 -71.9426      72 -71.8640      73 -85.9242      74 -86.0663      75 -85.9251
      76 -86.0547      77 -85.9323      78 -86.0733      79 -85.9301      80 -86.0424
      81-153.8698      82-153.8710      83-154.0794      84-153.9027      85-153.8890
      86-153.8904      87-153.8831      88-153.8955      89-153.8907      90 -67.3452
      91 -67.1503      92 -67.3393      93 -67.1548      94 -67.3585      95 -67.1429
      96 -67.3288      97 -64.9799      98 -64.8470      99 -64.9140     100 -65.0714
     101 -65.1652     102 -65.0460     103 -64.8865     104 -64.8967     105 -64.9632
     106 -64.9828     107 -65.1396     108 -65.0458     109 -64.9835     110 -64.8837
     111 -64.9588     112 -65.0737     113 -65.1529     114 -65.0522     115 -64.8684
     116 -64.8968     117 -64.9620     118 -64.9618     119 -65.1507     120 -65.0495
```

Here p = 0.000, and C = −0.132 V with a scatter of 0.071 V, so the correction is 0.000 − 0.3055 × (0.000)² + 0.3055 × (−1.000)² − (−1.000)(−0.132) − (−1)(0.000) = +0.174 eV. Charge −1 then relaxes by (−1452.7260 + (0.174)) − (−1452.9433 + (0.064)) = 0.33 eV. At these atoms the electron is spread widely enough to count as a band's, so the defect's own relaxation energy may be larger than this.

The level is the difference of the two formation energies, −1.66 − (−2.46) = 0.80 eV above the valence band. At charge −1 the electron is on a host Ru 3.2 Å away. A carrier spread out at the other charge's atoms, so the marked energies may be only bounds, with no band shape.

| The carrier comes from or goes to the | Zero-phonon line (eV) | Absorption (eV) | Emission (eV) | Width at 300 K (eV) |
|---|---|---|---|---|
| conduction band | 0.85 − 0.80 = 0.05 | 0.05 + 0.43 = 0.48 ± 0.15 | 0.05 − 0.33 = −0.28 ± 0.08 or less (so no light) |  |
| valence band | 0.80 | 0.80 + 0.33 = 1.13 ± 0.08 or more | 0.80 − 0.43 = 0.37 ± 0.15 |  |

### The Cr-on-Ru antisite (0/−1)

Among the native defects, the two relaxed states gave these values.

| State | E_defect − E_perfect (eV) | Far atoms' constant (V) | E_corr (eV) | E_f against the pure elements, at E_F = 0 (eV) |
|---|---|---|---|---|
| Cr-on-Ru antisite at 0 | 7.355 | 0.000 | 0.000 | −4.60 |
| Cr-on-Ru antisite at −1 | 15.525 | −0.029 | 0.134 | −3.82 |

At charge 0, with the atoms of charge −1, VASP ended with these iterations and levels, in eV.

```
       N       E                     dE             d eps       ncg     rms          rms(c)
...
DAV:  24    -0.145007470245E+04   -0.10378E-02   -0.29769E-03  1904   0.114E-01    0.306E-01
DAV:  25    -0.145007411730E+04    0.58516E-03   -0.11466E-03  1512   0.857E-02    0.277E-01
DAV:  26    -0.145007460466E+04   -0.48736E-03   -0.31747E-03  2176   0.113E-01    0.180E-01
DAV:  27    -0.145007515176E+04   -0.54710E-03   -0.19743E-03  1544   0.100E-01    0.114E-01
DAV:  28    -0.145007549368E+04   -0.34192E-03   -0.15384E-03  1592   0.101E-01    0.941E-02
DAV:  29    -0.145007559589E+04   -0.10221E-03   -0.38150E-04  1064   0.833E-02
   1 F= -.14500756E+04 E0= -.14500756E+04  d E =-.192871E-11  mag=    -1.9998

  free  energy   TOTEN  =     -1450.07559589 eV
  energy  without entropy=    -1450.07559589  energy(sigma->0) =    -1450.07559589

 spin component 1
 k-point     1 :       0.2300   -0.2300    0.2080
  band No.  band energies     occupation
    437       7.2020      1.00000
    438       7.2549      1.00000
    439       7.2898      1.00000
    440       7.3060      1.00000
    441       7.3629      1.00000
    442       7.4102      1.00000
    443       7.8544      0.00000
    444       8.4254      0.00000
    445       8.4634      0.00000
    446       8.5568      0.00000
    447       8.5784      0.00000
    448       8.6444      0.00000
 spin component 2
 k-point     1 :       0.2300   -0.2300    0.2080
  band No.  band energies     occupation
    439       7.2124      1.00000
    440       7.2477      1.00000
    441       7.3034      1.00000
    442       7.3338      1.00000
    443       7.3679      1.00000
    444       7.4301      1.00000
    445       7.8297      0.00000
    446       8.4362      0.00000
    447       8.4634      0.00000
    448       8.4858      0.00000
    449       8.5615      0.00000
    450       8.5939      0.00000
```

This single point took 9 min of wall time on 16 CPU cores. Its potentials at the atoms were these, and are compared with those of the old charge's relaxed cell. Its atoms are O 1 to 72, P 73 to 80, Cr 81 to 89, Ga 90 to 97 and Ru 98 to 120.

```
       1 -71.6841       2 -71.7197       3 -72.9650       4 -72.4922       5 -72.0210
       6 -71.9266       7 -72.6935       8 -72.5657       9 -71.9757      10 -71.9762
      11 -71.0661      12 -72.7221      13 -72.4818      14 -72.4816      15 -72.4595
      16 -71.5473      17 -71.9776      18 -71.9260      19 -71.6173      20 -71.6662
      21 -72.9732      22 -72.4677      23 -71.9204      24 -71.8639      25 -72.7327
      26 -72.6016      27 -72.6654      28 -71.9435      29 -71.0848      30 -72.8174
      31 -72.4447      32 -72.4937      33 -72.4306      34 -72.0966      35 -72.1649
      36 -71.9511      37 -71.6350      38 -71.6850      39 -72.9772      40 -72.4831
      41 -71.9031      42 -71.8328      43 -72.7546      44 -72.6799      45 -72.6641
      46 -71.8921      47 -71.0704      48 -72.7918      49 -72.4166      50 -72.4540
      51 -72.4586      52 -72.0470      53 -71.9604      54 -72.1904      55 -71.6730
      56 -71.7033      57 -73.0899      58 -72.5213      59 -72.1009      60 -71.9481
      61 -72.7322      62 -72.6269      63 -72.6553      64 -71.9174      65 -71.1166
      66 -72.7598      67 -72.4790      68 -72.4539      69 -72.3312      70 -72.0518
      71 -72.0173      72 -72.2232      73 -85.9197      74 -86.0584      75 -85.9632
      76 -86.0508      77 -85.9232      78 -86.0164      79 -85.8791      80 -86.0573
      81-153.9497      82-153.9791      83-154.2539      84-153.9116      85-153.9156
      86-153.9629      87-153.9484      88-153.9787      89-153.9578      90 -67.2016
      91 -67.3844      92 -67.1145      93 -67.3080      94 -67.1039      95 -67.3049
      96 -67.1667      97 -67.3971      98 -65.1452      99 -64.9819     100 -65.2466
     101 -65.1465     102 -65.1610     103 -65.0861     104 -65.0343     105 -65.1271
     106 -65.1898     107 -65.1932     108 -65.1101     109 -65.1297     110 -64.9829
     111 -65.0462     112 -65.2386     113 -65.1867     114 -65.0267     115 -65.3358
     116 -65.0201     117 -65.0721     118 -65.3708     119 -65.1769     120 -65.0931
```

Here p = 0.469, and C = 0.043 V with a scatter of 0.040 V, so the correction is 0.134 − 0.3055 × (−0.531)² + 0.3055 × (0.469)² − (0.469)(0.043) − (+1)(−0.029) = +0.123 eV. Charge 0 then relaxes by (−1450.0756 + (0.123)) − (−1450.4137 + (0.000)) = 0.46 eV.

At charge −1, with the atoms of charge 0, VASP ended with these iterations and levels, in eV.

```
       N       E                     dE             d eps       ncg     rms          rms(c)
...
DAV:  17    -0.144198933118E+04   -0.10067E-01   -0.61407E-02  2880   0.589E-01    0.831E-01
DAV:  18    -0.144199322066E+04   -0.38895E-02   -0.29939E-02  2896   0.345E-01    0.770E-01
DAV:  19    -0.144199461702E+04   -0.13964E-02   -0.12800E-02  2632   0.219E-01    0.440E-01
DAV:  20    -0.144199608791E+04   -0.14709E-02   -0.15614E-02  2680   0.288E-01    0.245E-01
DAV:  21    -0.144199643756E+04   -0.34965E-03   -0.41837E-03  2216   0.162E-01    0.194E-01
DAV:  22    -0.144199650506E+04   -0.67498E-04   -0.17076E-03  1520   0.909E-02
   1 F= -.14419965E+04 E0= -.14419942E+04  d E =-.455320E-02  mag=    -2.9998

  free  energy   TOTEN  =     -1441.99650506 eV
  energy  without entropy=    -1441.99195185  energy(sigma->0) =    -1441.99422846

 spin component 1
 k-point     1 :       0.2300   -0.2300    0.2080
  band No.  band energies     occupation
    437       7.3107      1.00000
    438       7.3387      1.00000
    439       7.3545      1.00000
    440       7.3604      1.00000
    441       7.4209      1.00000
    442       7.4617      1.00000
    443       8.5359      0.00000
    444       8.5931      0.00000
    445       8.6202      0.00000
    446       8.6960      0.00000
    447       8.7218      0.00000
    448       8.7728      0.00000
 spin component 2
 k-point     1 :       0.2300   -0.2300    0.2080
  band No.  band energies     occupation
    440       7.3019      1.00000
    441       7.3304      1.00000
    442       7.3876      1.00000
    443       7.4237      1.00000
    444       7.5075      1.00000
    445       8.4168      0.91388
    446       8.4559      0.08100
    447       8.4725      0.00511
    448       8.5174      0.00000
    449       8.5634      0.00000
    450       8.5823      0.00000
    451       8.6907      0.00000
```

This single point took 7 min of wall time on 16 CPU cores. Its potentials at the atoms were these, and are compared with those of the old charge's relaxed cell. Its atoms are O 1 to 72, P 73 to 80, Cr 81 to 89, Ga 90 to 97 and Ru 98 to 120.

```
       1 -71.6830       2 -71.7169       3 -73.0440       4 -72.4671       5 -71.7662
       6 -71.9720       7 -72.7703       8 -72.6235       9 -71.9288      10 -71.9448
      11 -71.1199      12 -72.7369      13 -72.5164      14 -72.5596      15 -72.4436
      16 -71.3118      17 -71.8306      18 -71.9115      19 -71.6641      20 -71.7488
      21 -73.0546      22 -72.4005      23 -71.9015      24 -71.9356      25 -72.7922
      26 -72.6590      27 -72.6635      28 -72.0024      29 -71.1713      30 -72.8893
      31 -72.5027      32 -72.5507      33 -72.3359      34 -72.0688      35 -72.0773
      36 -71.9312      37 -71.6279      38 -71.6939      39 -73.0486      40 -72.4981
      41 -71.9329      42 -71.9443      43 -72.7670      44 -72.6729      45 -72.6964
      46 -71.9733      47 -71.1645      48 -72.8445      49 -72.4695      50 -72.5274
      51 -72.3926      52 -72.0470      53 -71.9406      54 -71.8829      55 -71.6677
      56 -71.7408      57 -72.9475      58 -72.2947      59 -71.8558      60 -71.8440
      61 -72.7419      62 -72.6245      63 -72.5833      64 -71.9638      65 -71.1214
      66 -72.7492      67 -72.5402      68 -72.5425      69 -72.1178      70 -72.0011
      71 -72.0100      72 -71.9132      73 -85.9632      74 -86.1309      75 -85.9982
      76 -86.1382      77 -85.9877      78 -86.1280      79 -85.9274      80 -86.0850
      81-153.9354      82-153.9314      83-154.1204      84-153.9548      85-153.9532
      86-153.9112      87-153.9189      88-153.9534      89-153.9347      90 -67.2186
      91 -67.4672      92 -67.2107      93 -67.4126      94 -67.2196      95 -67.4115
      96 -67.1874      97 -67.3429      98 -65.0147      99 -64.7235     100 -65.1056
     101 -65.2236     102 -65.1476     103 -64.9386     104 -64.9892     105 -65.0628
     106 -65.0335     107 -65.2296     108 -65.0785     109 -65.0767     110 -64.9540
     111 -65.0272     112 -65.1726     113 -65.2303     114 -65.0109     115 -64.8185
     116 -64.9143     117 -64.9691     118 -64.9609     119 -65.1824     120 -65.0929
```

Here p = 0.000, and C = −0.119 V with a scatter of 0.078 V, so the correction is 0.000 − 0.3055 × (0.000)² + 0.3055 × (−1.000)² − (−1.000)(−0.119) − (−1)(0.000) = +0.187 eV. Charge −1 then relaxes by (−1441.9942 + (0.187)) − (−1442.2439 + (0.134)) = 0.30 eV. At these atoms the electron is spread widely enough to count as a band's, so the defect's own relaxation energy may be larger than this.

The level is the difference of the two formation energies, −3.82 − (−4.60) = 0.78 eV above the valence band. At charge −1 the electron is on a host Ru 3.2 Å away. A carrier spread out at the other charge's atoms, so the marked energies may be only bounds, with no band shape.

| The carrier comes from or goes to the | Zero-phonon line (eV) | Absorption (eV) | Emission (eV) | Width at 300 K (eV) |
|---|---|---|---|---|
| conduction band | 0.85 − 0.78 = 0.06 | 0.06 + 0.46 = 0.53 ± 0.06 | 0.06 − 0.30 = −0.24 ± 0.08 or less (so no light) |  |
| valence band | 0.78 | 0.78 + 0.30 = 1.09 ± 0.08 or more | 0.78 − 0.46 = 0.32 ± 0.06 |  |

### The Ru-on-P antisite (0/−1)

Among the native defects, the two relaxed states gave these values.

| State | E_defect − E_perfect (eV) | Far atoms' constant (V) | E_corr (eV) | E_f against the pure elements, at E_F = 0 (eV) |
|---|---|---|---|---|
| Ru-on-P antisite at 0 | −10.585 | 0.000 | 0.000 | 4.48 |
| Ru-on-P antisite at −1 | −2.482 | −0.062 | 0.101 | 5.17 |

At charge 0, with the atoms of charge −1, VASP ended with these iterations and levels, in eV.

```
       N       E                     dE             d eps       ncg     rms          rms(c)
...
DAV:  16    -0.146826692854E+04   -0.14431E-01   -0.60040E-02  2968   0.571E-01    0.111E+00
DAV:  17    -0.146827500958E+04   -0.80810E-02   -0.52719E-02  3024   0.506E-01    0.656E-01
DAV:  18    -0.146828047951E+04   -0.54699E-02   -0.18885E-02  2896   0.285E-01    0.419E-01
DAV:  19    -0.146828080875E+04   -0.32924E-03   -0.80952E-03  2928   0.222E-01    0.289E-01
DAV:  20    -0.146828194700E+04   -0.11383E-02   -0.97446E-03  2608   0.205E-01    0.218E-01
DAV:  21    -0.146828189999E+04    0.47005E-04   -0.18723E-03  1768   0.136E-01
   1 F= -.14682819E+04 E0= -.14682819E+04  d E =-.904138E-74  mag=    -0.9996

  free  energy   TOTEN  =     -1468.28189999 eV
  energy  without entropy=    -1468.28189999  energy(sigma->0) =    -1468.28189999

 spin component 1
 k-point     1 :       0.2300   -0.2300    0.2080
  band No.  band energies     occupation
    436       7.2677      1.00000
    437       7.3283      1.00000
    438       7.3417      1.00000
    439       7.3489      1.00000
    440       7.4275      1.00000
    441       7.4842      1.00000
    442       8.1017      0.00000
    443       8.3877      0.00000
    444       8.4318      0.00000
    445       8.4893      0.00000
    446       8.5456      0.00000
    447       8.5816      0.00000
 spin component 2
 k-point     1 :       0.2300   -0.2300    0.2080
  band No.  band energies     occupation
    437       7.2577      1.00000
    438       7.3155      1.00000
    439       7.3353      1.00000
    440       7.3720      1.00000
    441       7.4375      1.00000
    442       7.4578      1.00000
    443       8.3085      0.00000
    444       8.3717      0.00000
    445       8.4739      0.00000
    446       8.5119      0.00000
    447       8.5495      0.00000
    448       8.5814      0.00000
```

This single point took 5 min of wall time on 16 CPU cores. Its potentials at the atoms were these, and are compared with those of the old charge's relaxed cell. Its atoms are O 1 to 72, P 73 to 79, Cr 80 to 87, Ga 88 to 95 and Ru 96 to 120.

```
       1 -71.6055       2 -71.6466       3 -72.9723       4 -72.2712       5 -71.8646
       6 -71.8637       7 -72.6569       8 -72.5730       9 -72.5901      10 -71.8448
      11 -70.9954      12 -72.2178      13 -72.5780      14 -72.4312      15 -72.5129
      16 -71.9893      17 -71.9582      18 -71.8952      19 -71.6461      20 -71.6527
      21 -72.8868      22 -72.4386      23 -71.8323      24 -71.8348      25 -72.6479
      26 -72.5839      27 -72.4920      28 -71.8141      29 -71.0288      30 -72.8322
      31 -72.9344      32 -72.5912      33 -72.4166      34 -72.0471      35 -72.3634
      36 -71.9444      37 -71.5191      38 -71.5806      39 -72.9694      40 -72.4814
      41 -71.8920      42 -71.8837      43 -72.6321      44 -72.6257      45 -72.6412
      46 -71.8610      47 -71.0674      48 -72.8772      49 -72.4610      50 -72.4544
      51 -72.4281      52 -72.0469      53 -72.0577      54 -71.9337      55 -71.6829
      56 -71.7675      57 -72.9224      58 -72.4343      59 -71.9458      60 -71.8375
      61 -72.5469      62 -71.7848      63 -72.8019      64 -72.0250      65 -71.2187
      66 -72.8753      67 -72.4603      68 -72.4690      69 -72.3532      70 -72.7481
      71 -71.9932      72 -71.8555      73 -86.2492      74 -85.9111      75 -85.9785
      76 -85.9086      77 -85.9931      78 -85.8200      79 -85.9194      80-153.8765
      81-153.9006      82-153.8930      83-153.8925      84-153.7307      85-153.8579
      86-153.9589      87-153.7782      88 -67.0568      89 -67.0742      90 -67.0513
      91 -67.2634      92 -67.0859      93 -67.3273      94 -67.1711      95 -67.3242
      96 -65.8197      97 -65.0515      98 -64.9410      99 -65.0135     100 -65.1534
     101 -65.1221     102 -65.0945     103 -65.0587     104 -64.9992     105 -65.0741
     106 -65.1644     107 -65.1158     108 -65.4093     109 -65.2293     110 -64.9878
     111 -65.0385     112 -65.2734     113 -65.5842     114 -65.1652     115 -65.0509
     116 -65.2122     117 -65.2244     118 -65.1438     119 -65.1142     120 -65.1367
```

Here p = 0.469, and C = 0.069 V with a scatter of 0.050 V, so the correction is 0.101 − 0.3055 × (−0.531)² + 0.3055 × (0.469)² − (0.469)(0.069) − (+1)(−0.062) = +0.111 eV. Charge 0 then relaxes by (−1468.2819 + (0.111)) − (−1468.3537 + (0.000)) = 0.18 eV.

At charge −1, with the atoms of charge 0, VASP ended with these iterations and levels, in eV.

```
       N       E                     dE             d eps       ncg     rms          rms(c)
...
DAV:  16    -0.146014376108E+04   -0.12943E-01   -0.53544E-02  3120   0.547E-01    0.924E-01
DAV:  17    -0.146015118830E+04   -0.74272E-02   -0.55508E-02  2888   0.478E-01    0.530E-01
DAV:  18    -0.146015402473E+04   -0.28364E-02   -0.15185E-02  2816   0.276E-01    0.352E-01
DAV:  19    -0.146015446823E+04   -0.44349E-03   -0.10988E-02  2624   0.226E-01    0.231E-01
DAV:  20    -0.146015512272E+04   -0.65449E-03   -0.40018E-03  2352   0.138E-01    0.174E-01
DAV:  21    -0.146015515741E+04   -0.34689E-04   -0.12540E-03  1336   0.106E-01
   1 F= -.14601552E+04 E0= -.14601552E+04  d E =-.387724E-07  mag=     0.0000

  free  energy   TOTEN  =     -1460.15515741 eV
  energy  without entropy=    -1460.15515737  energy(sigma->0) =    -1460.15515739

 spin component 1
 k-point     1 :       0.2300   -0.2300    0.2080
  band No.  band energies     occupation
    437       7.3632      1.00000
    438       7.3801      1.00000
    439       7.4142      1.00000
    440       7.5200      1.00000
    441       7.6763      1.00000
    442       7.9806      1.00000
    443       8.4619      0.00000
    444       8.4816      0.00000
    445       8.5317      0.00000
    446       8.5736      0.00000
    447       8.6088      0.00000
    448       8.6785      0.00000
 spin component 2
 k-point     1 :       0.2300   -0.2300    0.2080
  band No.  band energies     occupation
    437       7.3661      1.00000
    438       7.3779      1.00000
    439       7.4168      1.00000
    440       7.4838      1.00000
    441       7.7351      1.00000
    442       8.2898      1.00000
    443       8.4317      0.00000
    444       8.4902      0.00000
    445       8.5364      0.00000
    446       8.5563      0.00000
    447       8.5898      0.00000
    448       8.6113      0.00000
```

This single point took 9 min of wall time on 16 CPU cores. Its potentials at the atoms were these, and are compared with those of the old charge's relaxed cell. Its atoms are O 1 to 72, P 73 to 79, Cr 80 to 87, Ga 88 to 95 and Ru 96 to 120.

```
       1 -71.7033       2 -71.7329       3 -72.9438       4 -72.3872       5 -71.9472
       6 -71.7562       7 -72.7770       8 -72.6143       9 -72.5285      10 -71.8985
      11 -71.0213      12 -72.0495      13 -72.4756      14 -72.5488      15 -72.4833
      16 -71.9692      17 -71.9372      18 -71.9967      19 -71.7051      20 -71.7671
      21 -73.0284      22 -72.5607      23 -71.9458      24 -71.9291      25 -72.7785
      26 -72.6961      27 -72.2809      28 -71.8646      29 -71.1275      30 -72.8829
      31 -72.2227      32 -72.3855      33 -72.5210      34 -71.9721      35 -72.2433
      36 -71.9652      37 -71.4960      38 -71.6262      39 -73.0454      40 -72.4499
      41 -71.9615      42 -71.9731      43 -72.6444      44 -72.6644      45 -72.7336
      46 -71.9913      47 -71.1695      48 -72.8912      49 -72.4966      50 -72.3942
      51 -72.4332      52 -72.1149      53 -72.0150      54 -71.9471      55 -71.4651
      56 -71.4999      57 -72.9898      58 -72.4897      59 -71.9386      60 -71.8949
      61 -72.5484      62 -71.2543      63 -72.6806      64 -71.9106      65 -71.1493
      66 -72.8097      67 -72.5466      68 -72.5638      69 -72.3483      70 -72.3938
      71 -71.9875      72 -71.8207      73 -86.0616      74 -85.9470      75 -86.0891
      76 -85.9817      77 -86.1189      78 -85.7705      79 -85.9630      80-153.9799
      81-153.9725      82-153.9671      83-153.9843      84-153.6324      85-153.8951
      86-153.8215      87-153.5009      88 -67.1082      89 -67.1002      90 -67.1296
      91 -67.4185      92 -67.2314      93 -67.3915      94 -67.1854      95 -67.3821
      96 -64.8126      97 -65.0553      98 -64.8950      99 -64.9656     100 -65.1783
     101 -65.2238     102 -65.1408     103 -65.1449     104 -64.8910     105 -64.9268
     106 -65.2385     107 -65.1608     108 -64.9028     109 -65.1682     110 -65.0485
     111 -65.1038     112 -65.2224     113 -65.2277     114 -65.0221     115 -65.0496
     116 -64.9977     117 -65.0265     118 -65.1541     119 -65.1461     120 -65.1401
```

Here p = 0.000, and C = −0.062 V with a scatter of 0.036 V, so the correction is 0.000 − 0.3055 × (0.000)² + 0.3055 × (−1.000)² − (−1.000)(−0.062) − (−1)(0.000) = +0.243 eV. Charge −1 then relaxes by (−1460.1552 + (0.243)) − (−1460.2502 + (0.101)) = 0.24 eV.

The level is the difference of the two formation energies, 5.17 − (4.48) = 0.68 eV above the valence band. Between the two relaxed structures the atoms move by ΔQ = √(Σ m Δr²) = 1.16 amu^½ Å, and the furthest by 0.08 Å. Charge 0 ended with another moment at the second k-point, so its spin order may not be the lowest, and these energies are doubtful. ΔQ counts only the supercell's atoms, so the frequency takes the relaxation energies E′ before any correction, 0.072 eV at charge 0 and 0.095 eV at −1. Taking that one coordinate as harmonic, ħω = ħ√(2E′)/ΔQ is then 21.2 and 24.4 meV. The Huang–Rhys factors, the corrected energies over those, are 8.6 and 9.8. An emission band's width is √(8 ln 2) S_g ħω_g √(coth(ħω_e/2kT)/S_e), where g is the state that it ends in and e the one that it starts from.

| The carrier comes from or goes to the | Zero-phonon line (eV) | Absorption (eV) | Emission (eV) | Width at 300 K (eV) |
|---|---|---|---|---|
| conduction band | 0.85 − 0.68 = 0.16 | 0.16 + 0.18 = 0.35 ± 0.13 | 0.16 − 0.24 = −0.07 ± 0.13 (so next to no light) |  |
| valence band | 0.68 | 0.68 + 0.24 = 0.92 ± 0.13 | 0.68 − 0.18 = 0.50 ± 0.13 | 0.21 |

### The Ru-on-Cr antisite (0/−1)

Among the native defects, the two relaxed states gave these values.

| State | E_defect − E_perfect (eV) | Far atoms' constant (V) | E_corr (eV) | E_f against the pure elements, at E_F = 0 (eV) |
|---|---|---|---|---|
| Ru-on-Cr antisite at 0 | −6.593 | 0.000 | 0.000 | 5.36 |
| Ru-on-Cr antisite at −1 | 1.612 | −0.035 | 0.127 | 6.18 |

At charge 0, with the atoms of charge −1, VASP ended with these iterations and levels, in eV.

```
       N       E                     dE             d eps       ncg     rms          rms(c)
...
DAV:  15    -0.146425464503E+04   -0.16196E-01   -0.52593E-02  2944   0.446E-01    0.104E+00
DAV:  16    -0.146426185487E+04   -0.72098E-02   -0.33225E-02  3288   0.432E-01    0.592E-01
DAV:  17    -0.146426478673E+04   -0.29319E-02   -0.13639E-02  2768   0.232E-01    0.379E-01
DAV:  18    -0.146426566598E+04   -0.87925E-03   -0.52507E-03  2480   0.173E-01    0.219E-01
DAV:  19    -0.146426608704E+04   -0.42107E-03   -0.47193E-03  2504   0.134E-01    0.110E-01
DAV:  20    -0.146426616762E+04   -0.80581E-04   -0.60796E-04  1152   0.823E-02
   1 F= -.14642662E+04 E0= -.14642662E+04  d E =-.380405E-55  mag=    -2.0002

  free  energy   TOTEN  =     -1464.26616762 eV
  energy  without entropy=    -1464.26616762  energy(sigma->0) =    -1464.26616762

 spin component 1
 k-point     1 :       0.2300   -0.2300    0.2080
  band No.  band energies     occupation
    431       7.2326      1.00000
    432       7.2835      1.00000
    433       7.3063      1.00000
    434       7.3373      1.00000
    435       7.3989      1.00000
    436       7.4439      1.00000
    437       8.3747      0.00000
    438       8.4429      0.00000
    439       8.4806      0.00000
    440       8.5211      0.00000
    441       8.5561      0.00000
    442       8.5753      0.00000
 spin component 2
 k-point     1 :       0.2300   -0.2300    0.2080
  band No.  band energies     occupation
    433       7.2714      1.00000
    434       7.2984      1.00000
    435       7.3169      1.00000
    436       7.3865      1.00000
    437       7.4219      1.00000
    438       7.4676      1.00000
    439       8.2283      0.00000
    440       8.4555      0.00000
    441       8.4905      0.00000
    442       8.5146      0.00000
    443       8.5769      0.00000
    444       8.6236      0.00000
```

This single point took 7 min of wall time on 16 CPU cores. Its potentials at the atoms were these, and are compared with those of the old charge's relaxed cell. Its atoms are O 1 to 72, P 73 to 80, Cr 81 to 87, Ga 88 to 95 and Ru 96 to 120.

```
       1 -71.9625       2 -72.4230       3 -72.9656       4 -72.4842       5 -72.2639
       6 -71.8524       7 -72.6623       8 -72.5823       9 -72.6881      10 -72.0041
      11 -71.1485      12 -72.7892      13 -72.5517      14 -72.4348      15 -72.4272
      16 -72.0749      17 -71.9848      18 -72.0097      19 -71.5687      20 -71.6398
      21 -73.0274      22 -72.5240      23 -72.0075      24 -72.0351      25 -72.6943
      26 -72.8485      27 -72.6896      28 -71.9070      29 -71.1138      30 -72.8584
      31 -72.4373      32 -72.4963      33 -72.9612      34 -72.0820      35 -71.9758
      36 -71.9499      37 -71.6090      38 -71.6415      39 -72.9041      40 -72.4184
      41 -71.9217      42 -71.8461      43 -72.6990      44 -72.5903      45 -72.7255
      46 -71.8869      47 -71.0825      48 -72.8551      49 -72.4533      50 -72.4345
      51 -72.4778      52 -72.1309      53 -72.0363      54 -71.9368      55 -71.6105
      56 -71.6212      57 -72.9416      58 -72.4789      59 -71.8966      60 -71.8061
      61 -72.6467      62 -72.5598      63 -72.6545      64 -71.8621      65 -71.0611
      66 -72.7821      67 -72.4560      68 -72.4455      69 -72.4518      70 -72.0526
      71 -72.0289      72 -71.9563      73 -85.9036      74 -86.0221      75 -85.9580
      76 -86.0691      77 -85.9381      78 -85.9995      79 -85.9153      80 -85.9880
      81-153.9580      82-153.8876      83-153.8494      84-153.8913      85-153.8928
      86-153.9002      87-153.8761      88 -67.1761      89 -67.3313      90 -67.1671
      91 -67.3569      92 -67.1151      93 -67.2790      94 -67.0798      95 -67.3169
      96 -65.1271      97 -65.1309      98 -65.0029      99 -65.0650     100 -65.2186
     101 -65.1344     102 -65.0365     103 -65.1999     104 -65.0131     105 -65.0724
     106 -65.2548     107 -65.3658     108 -65.0926     109 -65.0742     110 -65.0767
     111 -65.1141     112 -65.1672     113 -65.1245     114 -65.0941     115 -65.0892
     116 -64.9857     117 -65.0519     118 -65.1798     119 -65.1172     120 -65.0867
```

Here p = 0.469, and C = 0.050 V with a scatter of 0.045 V, so the correction is 0.127 − 0.3055 × (−0.531)² + 0.3055 × (0.469)² − (0.469)(0.050) − (+1)(−0.035) = +0.120 eV. Charge 0 then relaxes by (−1464.2662 + (0.120)) − (−1464.3621 + (0.000)) = 0.22 eV.

At charge −1, with the atoms of charge 0, VASP ended with these iterations and levels, in eV.

```
       N       E                     dE             d eps       ncg     rms          rms(c)
...
DAV:  15    -0.145605020977E+04   -0.17280E-01   -0.70829E-02  3016   0.539E-01    0.104E+00
DAV:  16    -0.145605729714E+04   -0.70874E-02   -0.30402E-02  3304   0.427E-01    0.629E-01
DAV:  17    -0.145606085056E+04   -0.35534E-02   -0.17491E-02  2808   0.266E-01    0.408E-01
DAV:  18    -0.145606214194E+04   -0.12914E-02   -0.50047E-03  2328   0.172E-01    0.248E-01
DAV:  19    -0.145606289334E+04   -0.75140E-03   -0.63000E-03  2608   0.160E-01    0.129E-01
DAV:  20    -0.145606300936E+04   -0.11602E-03   -0.83714E-04  1176   0.836E-02
   1 F= -.14560630E+04 E0= -.14560630E+04  d E =-.557468E-21  mag=    -3.0005

  free  energy   TOTEN  =     -1456.06300936 eV
  energy  without entropy=    -1456.06300936  energy(sigma->0) =    -1456.06300936

 spin component 1
 k-point     1 :       0.2300   -0.2300    0.2080
  band No.  band energies     occupation
    431       7.3189      1.00000
    432       7.3947      1.00000
    433       7.4495      1.00000
    434       7.6172      1.00000
    435       7.8626      1.00000
    436       8.1324      1.00000
    437       8.4073      0.00000
    438       8.4690      0.00000
    439       8.5244      0.00000
    440       8.5534      0.00000
    441       8.6051      0.00000
    442       8.6322      0.00000
 spin component 2
 k-point     1 :       0.2300   -0.2300    0.2080
  band No.  band energies     occupation
    434       7.3361      1.00000
    435       7.3832      1.00000
    436       7.4169      1.00000
    437       7.4562      1.00000
    438       7.6703      1.00000
    439       7.7834      1.00000
    440       8.4404      0.00000
    441       8.4811      0.00000
    442       8.5410      0.00000
    443       8.5879      0.00000
    444       8.6212      0.00000
    445       8.6586      0.00000
```

This single point took 6 min of wall time on 16 CPU cores. Its potentials at the atoms were these, and are compared with those of the old charge's relaxed cell. Its atoms are O 1 to 72, P 73 to 80, Cr 81 to 87, Ga 88 to 95 and Ru 96 to 120.

```
       1 -71.7352       2 -71.7485       3 -73.0066       4 -72.4262       5 -72.0509
       6 -71.9427       7 -72.7886       8 -72.7027       9 -72.7751      10 -71.8029
      11 -71.1038      12 -72.8894      13 -72.1859      14 -72.2307      15 -72.5522
      16 -72.0964      17 -71.9557      18 -71.8614      19 -71.6501      20 -71.7018
      21 -72.8625      22 -72.3648      23 -71.8904      24 -71.6260      25 -72.4664
      26 -72.4200      27 -72.7198      28 -71.9675      29 -71.1031      30 -72.7645
      31 -72.5848      32 -72.4758      33 -72.6231      34 -72.0848      35 -72.0924
      36 -71.9409      37 -71.7191      38 -71.7680      39 -73.0852      40 -72.5768
      41 -71.9500      42 -71.9388      43 -72.7293      44 -72.5458      45 -72.5939
      46 -71.9336      47 -71.1634      48 -72.8739      49 -72.5742      50 -72.5887
      51 -72.4621      52 -72.0290      53 -72.0256      54 -72.0144      55 -71.7123
      56 -71.7674      57 -73.0348      58 -72.4463      59 -72.0166      60 -71.9603
      61 -72.8182      62 -72.7194      63 -72.7792      64 -72.0257      65 -71.2001
      66 -72.9266      67 -72.4603      68 -72.5706      69 -72.4862      70 -72.1763
      71 -72.0284      72 -71.9799      73 -86.0318      74 -86.0955      75 -85.7722
      76 -85.7162      77 -85.8865      78 -86.1176      79 -86.0480      80 -86.1502
      81-153.7353      82-153.9656      83-153.7990      84-154.0018      85-153.9757
      86-153.9735      87-153.9987      88 -67.1657      89 -67.3987      90 -67.1427
      91 -67.2930      92 -67.1583      93 -67.4443      94 -67.2671      95 -67.3834
      96 -64.1269      97 -65.0530      98 -65.0293      99 -65.0897     100 -65.1378
     101 -65.1963     102 -64.6295     103 -64.8745     104 -65.0101     105 -65.0872
     106 -65.0043     107 -64.4079     108 -65.1621     109 -65.1814     110 -64.9496
     111 -65.0147     112 -65.2796     113 -65.2382     114 -65.1781     115 -65.0824
     116 -65.0960     117 -65.1491     118 -65.1547     119 -65.2443     120 -65.1342
```

Here p = 0.000, and C = −0.056 V with a scatter of 0.045 V, so the correction is 0.000 − 0.3055 × (0.000)² + 0.3055 × (−1.000)² − (−1.000)(−0.056) − (−1)(0.000) = +0.250 eV. Charge −1 then relaxes by (−1456.0630 + (0.250)) − (−1456.1568 + (0.127)) = 0.22 eV.

The level is the difference of the two formation energies, 6.18 − (5.36) = 0.81 eV above the valence band. Between the two relaxed structures the atoms move by ΔQ = √(Σ m Δr²) = 0.66 amu^½ Å, and the furthest by 0.03 Å. ΔQ counts only the supercell's atoms, so the frequency takes the relaxation energies E′ before any correction, 0.096 eV at charge 0 and 0.094 eV at −1. Taking that one coordinate as harmonic, ħω = ħ√(2E′)/ΔQ is then 42.9 and 42.4 meV. The Huang–Rhys factors, the corrected energies over those, are 5.0 and 5.1. An emission band's width is √(8 ln 2) S_g ħω_g √(coth(ħω_e/2kT)/S_e), where g is the state that it ends in and e the one that it starts from.

| The carrier comes from or goes to the | Zero-phonon line (eV) | Absorption (eV) | Emission (eV) | Width at 300 K (eV) |
|---|---|---|---|---|
| conduction band | 0.85 − 0.81 = 0.04 | 0.04 + 0.22 = 0.25 ± 0.04 | 0.04 − 0.22 = −0.18 ± 0.05 (so no light) |  |
| valence band | 0.81 | 0.81 + 0.22 = 1.03 ± 0.05 | 0.81 − 0.22 = 0.60 ± 0.04 | 0.27 |

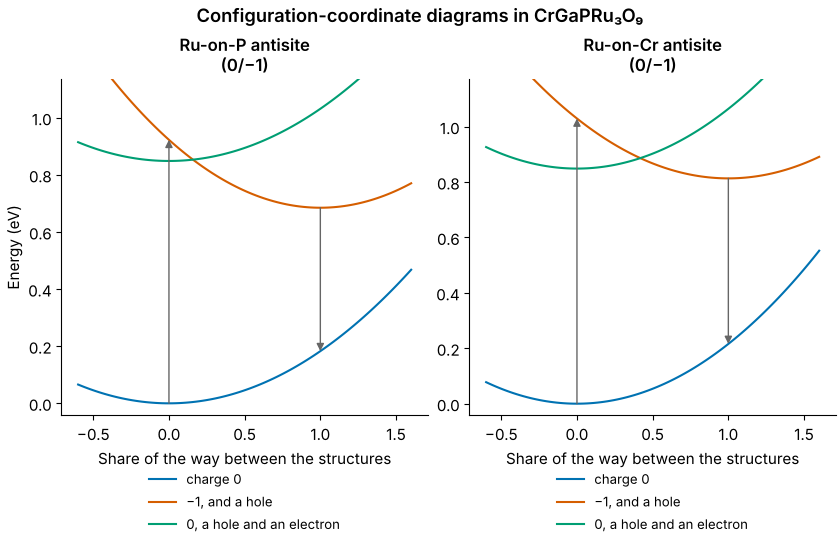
For two transitions that have a band shape, each charge state's energy along the straight line between the two relaxed structures, drawn as a parabola through its two calculated points. The arrow up is absorption of an electron from the valence band into the defect, and any arrow down is emission as a hole is caught. The green curve is the blue one raised by the gap.

### Limits

Only two points fix each parabola, so a large change of structure is described roughly. No transition's strength was calculated, nor the rate at which it would pass without light, so these are where bands would lie and not how bright they would be. An absorption above the gap would be hidden by the crystal's own. The error bars leave out the cell's size and the functional. The Ga-on-Cr antisite (0/−1) is left out, as the orbital that would be filled or emptied is centred far from the defect.
